# Simulated properties of Na4MnSiPt2Pb4CSeF36, polymorph S362

The nominal charges in Na4MnSiPt2Pb4CSeF36 are Na +1, Mn +4, Si +4, Pt +4, Pb +2, C +4, Se +4 and F -1. A structure search gave the polymorphs and their orderings their names. “The learned potential” is the interatomic potential of that search. These logs supplement a report on the compound, whose other calculations supply the inputs that aren't derived here.

S362, an ordered state, as relaxed in r²SCAN+rVV10 with no U, in fractional coordinates:
P1; a 9.384, b 9.386, c 9.633, α 92.9, β 118.8, γ 100.1
Na 0.067 0.422 0.344
Na 0.011 0.035 0.813
Na 0.488 0.732 0.264
Na 0.408 0.532 0.850
Mn 0.804 0.655 0.253
Si 0.462 0.468 0.551
Pt 0.085 0.438 0.947
Pt 0.368 0.913 0.886
Pb 0.674 0.255 0.906
Pb 0.891 0.623 0.635
Pb 0.453 0.288 0.189
Pb 0.746 0.821 0.919
C 0.337 0.932 0.431
Se 0.840 0.124 0.373
F 0.834 0.818 0.732
F 0.059 0.203 0.444
F 0.776 0.768 0.394
F 0.610 0.681 0.091
F 0.823 0.540 0.112
F 0.991 0.619 0.417
F 0.847 0.284 0.475
F 0.818 0.061 0.898
F 0.316 0.373 0.369
F 0.458 0.318 0.641
F 0.318 0.513 0.117
F 0.013 0.371 0.094
F 0.859 0.358 0.776
F 0.144 0.498 0.787
F 0.480 0.623 0.472
F 0.610 0.563 0.740
F 0.612 0.080 0.321
F 0.486 0.343 0.978
F 0.606 0.980 0.036
F 0.302 0.048 0.992
F 0.130 0.850 0.732
F 0.433 0.773 0.784
F 0.245 0.862 0.485
F 0.305 0.061 0.401
F 0.331 0.770 0.009
F 0.410 0.060 0.767
F 0.309 0.511 0.579
F 0.614 0.425 0.520
F 0.498 0.946 0.536
F 0.302 0.853 0.293
F 0.156 0.256 0.950
F 0.010 0.620 0.939
F 0.685 0.503 0.293
F 0.917 0.814 0.224
F 0.897 0.054 0.558
F 0.791 0.250 0.205
Na has 6 F at 2.19–2.56 Å; Mn has 6 F at 1.78–1.84 Å; Si has 6 F at 1.69–1.73 Å; Pt has 6 F at 1.93–1.96 Å; Pb has 6 or 7 F at 2.27–2.76 Å (uncounted ones from 2.76); Se has 5 F at 1.73–1.98 Å; C has 4 F at 1.31–1.35 Å.
By those neighbours, the Na polyhedra share corners with one another and form isolated groups; no two Mn share an anion; no two Si share an anion; no two Pt share an anion; the Pb polyhedra share corners with one another and form isolated groups; no two Se share an anion; no two C share an anion. All the bonds between cations and anions together form a three-dimensional network.

A calculation below may use another cell or other axes, or relax the structure again.

## Inelastic neutron scattering of polymorph S362

The phonons here are calculated in the learned interatomic potential that was used for the structure search.

A neutron that creates a phonon loses that phonon's energy, so the scattering at each momentum transfer Q maps the spectrum. For one mode of angular frequency ω and eigenvector e, the strength is |Σ b·exp(−Q·U·Q/2)·(Q·e)/√m|²·(n + 1)·ħ/(2ω). Σ runs over the primitive cell's N atoms, b is the natural element's coherent scattering length in pymatgen's table, U the atom's mean square displacement, m its mass and n the mode's occupation. The dynamical matrix is taken at Q with the atoms' positions in its phases, so e already holds the phase factor through which the atoms interfere. S(Q, E) is the sum of the strengths in an energy bin, averaged over the directions of Q, and divided by N and by the bin's width. Modes under 0.1 THz are left out.

### Polymorph S362

The phonons are the learned potential's, from a supercell of 2900 atoms. In each of 40 shells of Q, 0.25 1/Å thick, 100 vectors were drawn at random. The table gives S(Q, E) in thousandths of fm² per meV and atom, averaged over ranges of Q in 1/Å. Empty rows are skipped. Below the optical modes the scattering comes from few of the vectors, and is the least sure. Warming fills the low modes, but its thermal factor also weakens every one-phonon line, so the warm spectrum can lie under the cold one at high energies.

| Energy (meV) | 20 K, Q 0 to 2 | 20 K, Q 2 to 4 | 20 K, Q 4 to 6 | 20 K, Q 6 to 8 | 20 K, Q 8 to 10 | 300 K, Q 2 to 10 |
| --- | --- | --- | --- | --- | --- | --- |
| 0.0 to 2.6 | 11.1 | 134.8 | 329.7 | 510.1 | 613.1 | 833.4 |
| 2.6 to 5.2 | 15.3 | 125.5 | 293.5 | 464.2 | 575.9 | 447.4 |
| 5.2 to 7.8 | 9.1 | 89.9 | 203.8 | 318.4 | 420.4 | 230.7 |
| 7.8 to 10.4 | 6.0 | 59.2 | 134.6 | 224.8 | 295.7 | 130.1 |
| 10.4 to 13.0 | 4.3 | 48.9 | 106.3 | 175.8 | 234.0 | 89.5 |
| 13.0 to 15.6 | 2.9 | 30.4 | 71.4 | 116.7 | 161.8 | 56.0 |
| 15.6 to 18.2 | 1.6 | 17.3 | 41.2 | 66.8 | 95.2 | 28.2 |
| 18.2 to 20.9 | 1.0 | 7.6 | 17.8 | 30.9 | 42.0 | 11.3 |
| 20.9 to 23.5 | 1.7 | 13.2 | 31.7 | 54.2 | 69.7 | 18.4 |
| 23.5 to 26.1 | 1.7 | 10.8 | 25.3 | 40.6 | 52.9 | 11.6 |
| 26.1 to 28.7 | 2.5 | 14.5 | 36.0 | 60.5 | 81.2 | 17.5 |
| 28.7 to 31.3 | 2.9 | 18.8 | 46.3 | 79.2 | 103.1 | 21.0 |
| 31.3 to 33.9 | 2.1 | 14.2 | 35.7 | 59.7 | 80.2 | 16.2 |
| 33.9 to 36.5 | 2.4 | 12.1 | 29.3 | 49.1 | 66.0 | 12.1 |
| 36.5 to 39.1 | 2.0 | 8.9 | 22.1 | 41.1 | 55.9 | 10.3 |
| 39.1 to 41.7 | 1.5 | 6.1 | 16.1 | 27.4 | 37.8 | 6.6 |
| 41.7 to 44.3 | 0.9 | 3.7 | 10.2 | 17.1 | 22.6 | 4.4 |
| 44.3 to 46.9 | 0.2 | 0.8 | 2.3 | 4.0 | 5.4 | 1.0 |
| 46.9 to 49.5 | 1.0 | 4.4 | 11.8 | 18.9 | 25.5 | 4.0 |
| 49.5 to 52.1 | 1.3 | 5.0 | 13.7 | 21.8 | 26.7 | 3.4 |
| 52.1 to 54.7 | 0.2 | 1.2 | 3.2 | 4.1 | 4.2 | 0.2 |
| 54.7 to 57.3 | 0.4 | 2.4 | 5.9 | 8.0 | 10.2 | 0.9 |
| 57.3 to 60.0 | 0.3 | 2.3 | 6.5 | 10.8 | 15.2 | 2.5 |
| 60.0 to 62.6 | 0.5 | 4.3 | 11.1 | 18.6 | 25.0 | 4.5 |
| 62.6 to 65.2 | 0.2 | 1.7 | 4.2 | 6.3 | 9.8 | 1.7 |
| 67.8 to 70.4 | 0.1 | 1.1 | 2.3 | 3.5 | 4.8 | 0.4 |
| 70.4 to 73.0 | 0.9 | 5.6 | 14.3 | 23.5 | 35.1 | 6.2 |
| 73.0 to 75.6 | 0.7 | 4.5 | 11.5 | 19.0 | 27.5 | 5.0 |
| 75.6 to 78.2 | 0.7 | 3.6 | 9.5 | 16.3 | 23.7 | 4.2 |
| 78.2 to 80.8 | 0.6 | 2.9 | 12.6 | 16.6 | 20.5 | 2.3 |
| 80.8 to 83.4 | 0.5 | 1.3 | 4.1 | 7.3 | 9.3 | 1.6 |
| 86.0 to 88.6 | 0.2 | 0.8 | 1.8 | 3.2 | 3.7 | 0.4 |
| 91.2 to 93.8 | 0.1 | 0.9 | 1.5 | 3.6 | 4.6 | 0.9 |
| 93.8 to 96.4 | 0.2 | 1.1 | 1.8 | 4.0 | 5.0 | 1.0 |
| 96.4 to 99.1 | 0.0 | 0.0 | 0.0 | 0.0 | 0.0 | 0.0 |
| 112.1 to 114.7 | 0.2 | 0.5 | 1.9 | 2.3 | 2.6 | 0.2 |
| 151.2 to 153.8 | 0.1 | 1.4 | 2.0 | 4.5 | 5.3 | 0.5 |
| 159.0 to 161.6 | 0.1 | 1.4 | 1.9 | 3.4 | 5.0 | 0.3 |
| 164.2 to 166.8 | 0.1 | 1.2 | 1.8 | 3.4 | 4.8 | 0.3 |

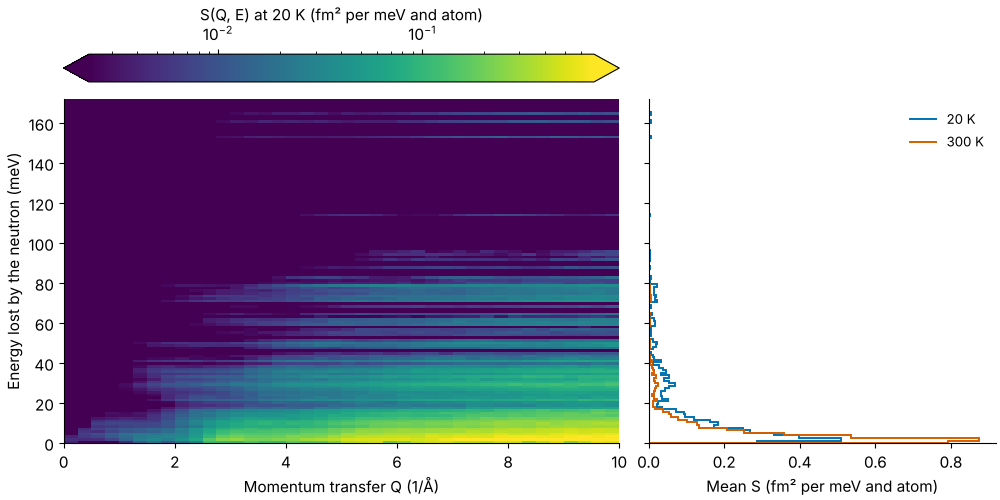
The coherent one-phonon scattering by a powder of S362 at 20 K (left, on a logarithmic scale), and its mean over Q from 2 to 10 1/Å at two temperatures (right). The speckle comes from sampling 100 vectors in each shell of Q.

These are the peaks of the mean spectrum at 20 K. A peak is a bin, 1.30 meV wide, that stands over three combined standard errors above the dip between it and any higher one. The search starts after the first bin that lies wholly above 0.1 THz, and at most the ten highest are listed. The spectrum is highest at 2.0 meV, with S = 0.5080 ±0.0087, but that bin doesn't pass this test, so the table omits it.

| Energy (meV) | THz | S (fm² per meV and atom) | Standard error of S over ten batches of directions |
| --- | --- | --- | --- |
| 9.8 | 2.36 | 0.1835 | ±0.0017 |
| 21.5 | 5.20 | 0.0502 | ±0.0007 |
| 29.3 | 7.09 | 0.0698 | ±0.0007 |
| 33.2 | 8.04 | 0.0534 | ±0.0005 |
| 35.8 | 8.67 | 0.0447 | ±0.0005 |
| 41.1 | 9.93 | 0.0322 | ±0.0004 |
| 50.2 | 12.13 | 0.0231 | ±0.0004 |
| 71.0 | 17.18 | 0.0225 | ±0.0003 |
| 73.6 | 17.81 | 0.0183 | ±0.0002 |
| 78.9 | 19.07 | 0.0216 | ±0.0003 |

### Limits

As a test, six supercells were drawn from the harmonic phonons' own distribution of displacements, with zero-point motion. This is the rms force that the harmonic constants miss in them, as a share of the whole, at the first of 100, 300 and 600 K where it passes 40%. The test's supercell is smaller than the phonons', and has harmonic constants of its own. A large share need not shift an element's mean frequency much.

| T (K) | All atoms of S362 | C | F | Na | Si | Mn | Se | Pt | Pb |
| --- | --- | --- | --- | --- | --- | --- | --- | --- | --- |
| 100 | 34% | 24% | 41% | 40% | 22% | 20% | 36% | 17% | 28% |
| 300 | 75% | 41% | 80% | 84% | 30% | 25% | 75% | 24% | 93% |

The bars cover the sampling alone. Incoherent scattering, absorption, scattering by several phonons and the modes' widths are left out, as is which Q and E an instrument can reach. For these phonons DFT's structure of S362 was relaxed afresh in the learned potential, which changed it by 2.9% in volume and up to 0.42 Å in an atom's place. The phonons are those of the result, which can differ from the search's structure too. With the force constants interpolated between the supercell's own wave vectors, S362 has imaginary modes down to 0.24i THz, which are left out of any sum that meets them. At q = (−1/17, −4/17, −1/17) in the conventional cell's reciprocal axes, interpolation gives 0.24i THz, and a supercell that holds that wave vector gives 0.26 THz. So that mode is an artefact of the interpolation. In S362 75% of the rms force at 300 K isn't harmonic, so its values at that temperature and above are rough. For F in S362 41% of the rms force isn't harmonic at 100 K, so that element's motion is rough from there. No separate long-range electric term is added to the phonons, so the splitting of longitudinal from transverse optical modes is missing at Γ and rough near it. The potential has no spins, and magnetic scattering is left out.

## Powder patterns and thermal motion of polymorph S362

DFT here is VASP in r²SCAN+rVV10.

The phonons here are calculated in the learned interatomic potential that was used for the structure search.

A powder pattern is how a laboratory would recognise the phase. The lines' places follow from the cell by Bragg's law, λ = 2d sin θ, and their strengths from the structure factor F = Σ f·exp(−2π² g·U·g)·exp(2πi g·r), summed over the atoms. Here g is the reciprocal vector of length 1/d, r an atom's place, U its tensor of mean square displacements, and f its scattering strength. For X-rays f starts at the atomic number and falls with sin θ/λ, and for neutrons it's a fixed length, which doesn't grow with the atomic number. Both come from standard tables for neutral, natural atoms. The wavelength is set to λ = 1.5406 Å (copper Kα₁) throughout.

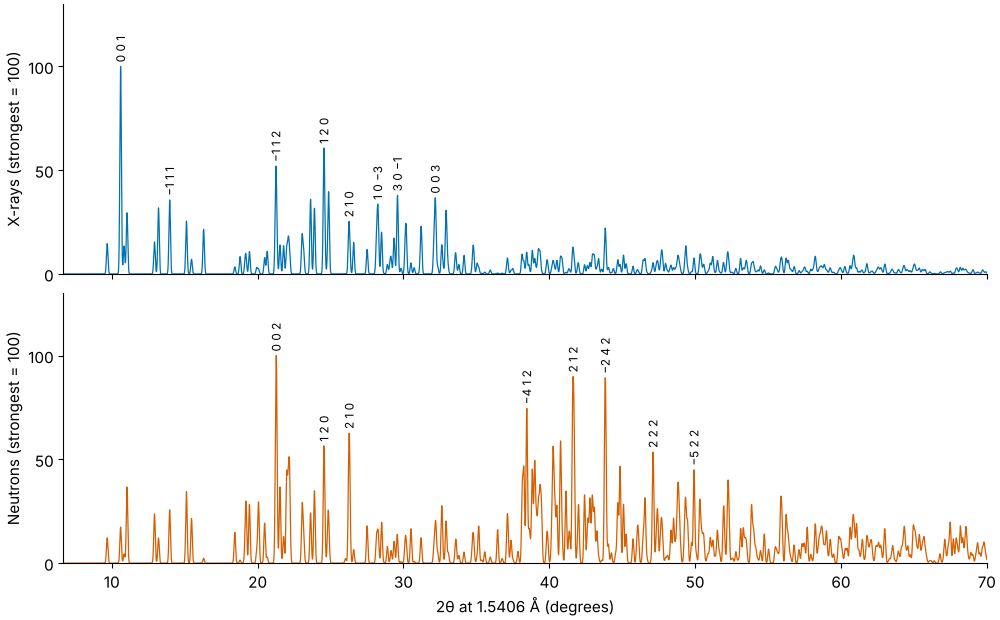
The calculated powder pattern of S362, for X-rays (top) and neutrons (bottom). Lines are given a full width of 0.12°, and some strong peaks are labelled, in the conventional cell of S362, by the reflection that adds the most at their top.

### Polymorph S362

DFT's static cell, in P1, has a = 9.384, b = 9.386 and c = 9.633 Å, with α = 92.9°, β = 118.8° and γ = 100.1°. No thermal expansion could be calculated for it, so that cell is used, and a warm sample's lines would shift.

#### Thermal motion

An atom of mass m has U = Σ E·e·e*/(m·ω²), averaged over the mesh's wave vectors and summed over the branches, where E is a mode's energy with its zero-point part and e the atom's part of its eigenvector. These come from the learned potential's harmonic phonons, on a mesh of 8×6×8. A finite mesh misses a little of the longest waves' motion. At 300 K the distinct sites have the following, in Å², with B = 8π²U for the mean.

| Element and Wyckoff letter | x | y | z | Least U | Middle | Greatest | Mean U | B |
| --- | --- | --- | --- | --- | --- | --- | --- | --- |
| C a | 0.3370 | 0.9315 | 0.4312 | 0.0342 | 0.0626 | 0.1003 | 0.0657 | 5.19 |
| F a | 0.8341 | 0.8184 | 0.7322 | 0.0177 | 0.0258 | 0.0577 | 0.0337 | 2.66 |
| F a | 0.0587 | 0.2028 | 0.4436 | 0.0355 | 0.1340 | 0.3170 | 0.1621 | 12.80 |
| F a | 0.7760 | 0.7681 | 0.3943 | 0.0245 | 0.0288 | 0.0612 | 0.0382 | 3.01 |
| F a | 0.6096 | 0.6810 | 0.0914 | 0.0187 | 0.0338 | 0.0508 | 0.0344 | 2.72 |
| F a | 0.8232 | 0.5402 | 0.1124 | 0.0179 | 0.0597 | 0.0673 | 0.0483 | 3.82 |
| F a | 0.9907 | 0.6191 | 0.4166 | 0.0189 | 0.0368 | 0.0657 | 0.0405 | 3.19 |
| F a | 0.8465 | 0.2841 | 0.4752 | 0.0271 | 0.0465 | 0.3406 | 0.1381 | 10.90 |
| F a | 0.8176 | 0.0605 | 0.8983 | 0.0250 | 0.0345 | 0.0529 | 0.0375 | 2.96 |
| F a | 0.3160 | 0.3726 | 0.3690 | 0.0180 | 0.0401 | 0.0511 | 0.0364 | 2.88 |
| F a | 0.4576 | 0.3185 | 0.6407 | 0.0189 | 0.0447 | 0.0652 | 0.0430 | 3.39 |
| F a | 0.3176 | 0.5126 | 0.1175 | 0.0233 | 0.0247 | 0.0400 | 0.0293 | 2.31 |
| F a | 0.0126 | 0.3707 | 0.0942 | 0.0174 | 0.0298 | 0.0496 | 0.0323 | 2.55 |
| F a | 0.8591 | 0.3582 | 0.7762 | 0.0200 | 0.0289 | 0.0703 | 0.0397 | 3.14 |
| F a | 0.1441 | 0.4980 | 0.7872 | 0.0170 | 0.0322 | 0.0489 | 0.0327 | 2.58 |
| F a | 0.4802 | 0.6230 | 0.4718 | 0.0212 | 0.0578 | 0.0677 | 0.0489 | 3.86 |
| F a | 0.6101 | 0.5628 | 0.7397 | 0.0223 | 0.0412 | 0.0578 | 0.0405 | 3.19 |
| F a | 0.6120 | 0.0795 | 0.3209 | 0.0309 | 0.0932 | 0.2575 | 0.1272 | 10.04 |
| F a | 0.4863 | 0.3427 | 0.9782 | 0.0171 | 0.0300 | 0.0473 | 0.0315 | 2.48 |
| F a | 0.6064 | 0.9797 | 0.0365 | 0.0176 | 0.0310 | 0.0993 | 0.0493 | 3.89 |
| F a | 0.3018 | 0.0480 | 0.9919 | 0.0181 | 0.0326 | 0.0539 | 0.0348 | 2.75 |
| F a | 0.1299 | 0.8500 | 0.7315 | 0.0165 | 0.0403 | 0.0532 | 0.0367 | 2.89 |
| F a | 0.4333 | 0.7732 | 0.7840 | 0.0208 | 0.0293 | 0.0466 | 0.0322 | 2.55 |
| F a | 0.2446 | 0.8623 | 0.4850 | 0.0484 | 0.0675 | 0.2184 | 0.1114 | 8.80 |
| F a | 0.3051 | 0.0615 | 0.4013 | 0.0381 | 0.1559 | 0.2230 | 0.1390 | 10.97 |
| F a | 0.3311 | 0.7699 | 0.0092 | 0.0207 | 0.0480 | 0.0492 | 0.0393 | 3.10 |
| F a | 0.4099 | 0.0603 | 0.7666 | 0.0187 | 0.0410 | 0.0595 | 0.0398 | 3.14 |
| F a | 0.3095 | 0.5107 | 0.5792 | 0.0202 | 0.0232 | 0.0655 | 0.0363 | 2.87 |
| F a | 0.6138 | 0.4245 | 0.5203 | 0.0188 | 0.0458 | 0.0842 | 0.0496 | 3.92 |
| F a | 0.4980 | 0.9460 | 0.5357 | 0.0582 | 0.0895 | 0.1391 | 0.0956 | 7.55 |
| F a | 0.3017 | 0.8527 | 0.2927 | 0.0345 | 0.0533 | 0.2342 | 0.1073 | 8.47 |
| F a | 0.1560 | 0.2564 | 0.9498 | 0.0247 | 0.0273 | 0.0489 | 0.0337 | 2.66 |
| F a | 0.0096 | 0.6202 | 0.9387 | 0.0217 | 0.0261 | 0.0528 | 0.0335 | 2.65 |
| F a | 0.6852 | 0.5028 | 0.2928 | 0.0205 | 0.0395 | 0.0638 | 0.0413 | 3.26 |
| F a | 0.9174 | 0.8144 | 0.2239 | 0.0310 | 0.0364 | 0.0834 | 0.0502 | 3.97 |
| F a | 0.8968 | 0.0540 | 0.5578 | 0.0184 | 0.0885 | 0.2163 | 0.1077 | 8.51 |
| F a | 0.7906 | 0.2499 | 0.2047 | 0.0262 | 0.0384 | 0.2447 | 0.1031 | 8.14 |
| Na a | 0.0675 | 0.4222 | 0.3439 | 0.0228 | 0.0302 | 0.0636 | 0.0388 | 3.07 |
| Na a | 0.0110 | 0.0353 | 0.8128 | 0.0242 | 0.0335 | 0.0443 | 0.0340 | 2.68 |
| Na a | 0.4881 | 0.7319 | 0.2638 | 0.0297 | 0.0332 | 0.0393 | 0.0341 | 2.69 |
| Na a | 0.4079 | 0.5318 | 0.8496 | 0.0226 | 0.0253 | 0.0539 | 0.0340 | 2.68 |
| Si a | 0.4618 | 0.4683 | 0.5507 | 0.0144 | 0.0229 | 0.0290 | 0.0221 | 1.74 |
| Mn a | 0.8042 | 0.6546 | 0.2526 | 0.0171 | 0.0193 | 0.0401 | 0.0255 | 2.02 |
| Se a | 0.8404 | 0.1237 | 0.3735 | 0.0223 | 0.0344 | 0.0576 | 0.0381 | 3.01 |
| Pt a | 0.0846 | 0.4385 | 0.9471 | 0.0167 | 0.0174 | 0.0306 | 0.0216 | 1.70 |
| Pt a | 0.3681 | 0.9129 | 0.8865 | 0.0141 | 0.0168 | 0.0287 | 0.0199 | 1.57 |
| Pb a | 0.6737 | 0.2550 | 0.9056 | 0.0155 | 0.0216 | 0.0356 | 0.0243 | 1.92 |
| Pb a | 0.8907 | 0.6232 | 0.6354 | 0.0187 | 0.0231 | 0.0359 | 0.0259 | 2.04 |
| Pb a | 0.4531 | 0.2882 | 0.1894 | 0.0191 | 0.0243 | 0.0390 | 0.0275 | 2.17 |
| Pb a | 0.7464 | 0.8214 | 0.9193 | 0.0183 | 0.0244 | 0.0297 | 0.0241 | 1.90 |

| T (K) | Mean U of C | Mean U of F | Mean U of Na | Mean U of Si | Mean U of Mn | Mean U of Se | Mean U of Pt | Mean U of Pb |
| --- | --- | --- | --- | --- | --- | --- | --- | --- |
| 0 | 0.0057 | 0.0062 | 0.0054 | 0.0025 | 0.0021 | 0.0026 | 0.0013 | 0.0017 |
| 100 | 0.0230 | 0.0212 | 0.0131 | 0.0081 | 0.0090 | 0.0131 | 0.0071 | 0.0086 |
| 200 | 0.0443 | 0.0401 | 0.0239 | 0.0150 | 0.0172 | 0.0255 | 0.0139 | 0.0170 |
| 300 | 0.0657 | 0.0593 | 0.0352 | 0.0221 | 0.0255 | 0.0381 | 0.0207 | 0.0254 |
| 400 | 0.0872 | 0.0787 | 0.0466 | 0.0292 | 0.0339 | 0.0507 | 0.0276 | 0.0339 |
| 600 | 0.1303 | 0.1176 | 0.0696 | 0.0436 | 0.0507 | 0.0759 | 0.0413 | 0.0508 |
| 900 | 0.1950 | 0.1761 | 0.1041 | 0.0651 | 0.0760 | 0.1138 | 0.0620 | 0.0761 |

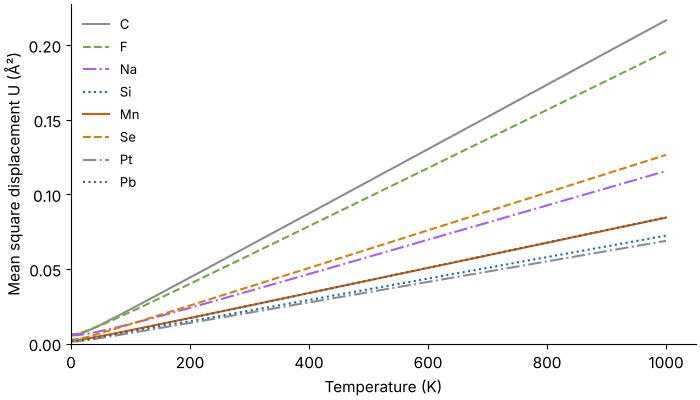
The harmonic mean square displacement along one direction in S362, averaged over directions and over each element's atoms. What remains at 0 K is zero-point motion.

#### The strongest X-ray line, worked through

For 0 0 1, d = 8.3369 Å, so 2θ = 10.60° and sin θ/λ = 0.0600 per Å. Each element's sum is over its atoms in the calculated cell of 50, and holds their phases and thermal factors.

| Element | f (electrons) | Sum, real part | Imaginary part |
| --- | --- | --- | --- |
| C | 5.65 | −0.893 | 0.412 |
| F | 8.74 | −1.621 | 0.280 |
| Na | 10.42 | 0.325 | 0.094 |
| Si | 13.21 | −0.945 | −0.311 |
| Mn | 24.00 | −0.016 | 0.994 |
| Se | 32.99 | −0.695 | 0.708 |
| Pt | 76.48 | 1.690 | −0.974 |
| Pb | 80.27 | 1.407 | −0.862 |

Adding f times each sum gives |F| = 212.9 electrons. The line's strength is |F|² times the number of equivalent reflections, 2, times the Lorentz and polarisation factor (1 + cos²2θ)/(sin²θ·cos θ) = 231.3. Neutrons have the same form without the factor 1 + cos²2θ.

#### Lines

From 2θ = 3.1° to 70°, 544 distinct reflections reach 1% of the strongest for X-rays or for neutrons. These are the 150 strongest. Reflections that overlap are listed apart.

| h k l | d (Å) | 2θ (°) | Equivalents | X-ray F (electrons) | X-ray strength (strongest = 100) | Neutron F (fm) | Neutron strength (strongest = 100) |
| --- | --- | --- | --- | --- | --- | --- | --- |
| 0 1 0 | 9.1267 | 9.68 | 2 | 74.3 | 14.6 | 10.4 | 17.9 |
| 0 0 1 | 8.3369 | 10.60 | 2 | 212.9 | 100.0 | 13.6 | 25.6 |
| 1 0 −1 | 8.1553 | 10.84 | 2 | 79.8 | 13.4 | 7.0 | 6.5 |
| 1 0 0 | 8.0063 | 11.04 | 2 | 120.4 | 29.5 | 20.6 | 54.0 |
| 1 −1 0 | 6.8427 | 12.93 | 2 | 102.2 | 15.4 | 19.4 | 34.9 |
| 0 1 −1 | 6.7008 | 13.20 | 2 | 150.0 | 31.9 | 14.1 | 17.9 |
| −1 1 1 | 6.3355 | 13.97 | 2 | 168.1 | 35.7 | 21.8 | 37.9 |
| 1 1 −1 | 5.8553 | 15.12 | 2 | 153.9 | 25.4 | 27.2 | 50.7 |
| 0 1 1 | 5.7246 | 15.47 | 2 | 83.0 | 7.1 | 22.0 | 31.6 |
| 1 1 0 | 5.4349 | 16.30 | 2 | 152.5 | 21.4 | 7.8 | 3.5 |
| 1 0 −2 | 4.8087 | 18.44 | 2 | 68.9 | 3.4 | 21.7 | 21.8 |
| 2 0 −1 | 4.6183 | 19.20 | 2 | 103.0 | 7.0 | 30.3 | 39.2 |
| 0 2 0 | 4.5634 | 19.44 | 2 | 129.8 | 10.8 | 31.6 | 41.7 |
| 1 −2 0 | 4.4227 | 20.06 | 2 | 62.3 | 2.3 | 33.1 | 42.9 |
| 1 1 −2 | 4.3333 | 20.48 | 2 | 116.9 | 7.9 | 27.4 | 28.3 |
| −1 1 2 | 4.1795 | 21.24 | 2 | 270.4 | 39.0 | 45.0 | 71.1 |
| 0 0 2 | 4.1685 | 21.30 | 2 | 196.3 | 20.5 | 53.5 | 100.0 |
| −1 2 1 | 4.1238 | 21.53 | 2 | 163.6 | 13.9 | 39.7 | 54.0 |
| 2 0 −2 | 4.0776 | 21.78 | 2 | 163.6 | 13.6 | 23.8 | 18.9 |
| 0 1 −2 | 4.0386 | 21.99 | 2 | 153.8 | 11.7 | 42.5 | 59.4 |
| 2 −1 0 | 4.0190 | 22.10 | 2 | 174.1 | 14.9 | 38.8 | 48.9 |
| 2 0 0 | 4.0031 | 22.19 | 2 | 139.5 | 9.5 | 42.9 | 59.5 |
| 2 1 −1 | 3.8557 | 23.05 | 2 | 190.5 | 16.3 | 15.2 | 7.0 |
| 1 1 1 | 3.8543 | 23.06 | 2 | 27.5 | 0.3 | 27.2 | 22.1 |
| −2 1 2 | 3.8378 | 23.16 | 2 | 152.0 | 10.3 | 24.8 | 18.2 |
| 0 2 1 | 3.7622 | 23.63 | 2 | 290.0 | 36.0 | 35.3 | 35.5 |
| 1 −2 1 | 3.7211 | 23.89 | 2 | 275.2 | 31.6 | 42.8 | 51.3 |
| 1 2 0 | 3.6246 | 24.54 | 2 | 344.2 | 46.8 | 48.3 | 61.9 |
| 2 1 −2 | 3.6178 | 24.59 | 2 | 219.9 | 19.0 | 33.0 | 28.9 |
| 0 1 2 | 3.5852 | 24.81 | 2 | 139.4 | 7.5 | 28.4 | 21.0 |
| −2 2 1 | 3.5770 | 24.87 | 2 | 303.4 | 35.3 | 29.9 | 23.1 |
| 2 1 0 | 3.3922 | 26.25 | 2 | 236.3 | 19.1 | 48.8 | 55.6 |
| 1 2 −2 | 3.3849 | 26.31 | 2 | 169.9 | 9.8 | 47.5 | 52.4 |
| 0 2 −2 | 3.3504 | 26.58 | 2 | 213.4 | 15.2 | 20.5 | 9.6 |
| −1 2 2 | 3.2401 | 27.51 | 2 | 194.9 | 11.8 | 35.2 | 26.4 |
| −2 2 2 | 3.1677 | 28.15 | 2 | 218.8 | 14.1 | 28.6 | 16.8 |
| 1 0 −3 | 3.1586 | 28.23 | 2 | 269.4 | 21.3 | 23.1 | 10.8 |
| 1 −1 2 | 3.1533 | 28.28 | 2 | 213.5 | 13.3 | 26.1 | 13.8 |
| 2 −1 1 | 3.1299 | 28.50 | 2 | 261.4 | 19.7 | 23.0 | 10.6 |
| 2 0 −3 | 3.1284 | 28.51 | 2 | 37.7 | 0.4 | 30.5 | 18.6 |
| 3 0 −2 | 3.0395 | 29.36 | 2 | 226.9 | 13.9 | 27.5 | 14.3 |
| −3 1 2 | 3.0186 | 29.57 | 2 | 180.8 | 8.7 | 31.2 | 18.1 |
| 3 0 −1 | 3.0160 | 29.60 | 2 | 325.7 | 28.2 | 7.0 | 0.9 |
| 2 1 −3 | 2.9577 | 30.19 | 2 | 234.0 | 13.9 | 23.4 | 9.8 |
| −1 3 1 | 2.9273 | 30.51 | 2 | 26.8 | 0.2 | 30.6 | 16.4 |
| 1 −3 1 | 2.8644 | 31.20 | 2 | 207.5 | 10.2 | 30.4 | 15.6 |
| 0 0 3 | 2.7790 | 32.18 | 2 | 278.0 | 17.1 | 4.0 | 0.3 |
| −2 3 1 | 2.7756 | 32.23 | 2 | 161.0 | 5.7 | 32.8 | 17.0 |
| 2 −3 0 | 2.7425 | 32.63 | 2 | 250.4 | 13.5 | 50.8 | 40.0 |
| −3 2 2 | 2.7191 | 32.91 | 2 | 223.9 | 10.6 | 33.6 | 17.2 |
| 2 2 −3 | 2.5780 | 34.77 | 2 | 228.8 | 9.8 | 32.3 | 14.4 |
| 3 1 −3 | 2.5507 | 35.16 | 2 | 102.3 | 1.9 | 39.5 | 21.1 |
| 2 −3 1 | 2.4627 | 36.45 | 2 | 52.0 | 0.5 | 43.4 | 23.7 |
| −3 2 3 | 2.4212 | 37.10 | 2 | 161.9 | 4.3 | 39.3 | 18.9 |
| 2 −1 2 | 2.4181 | 37.15 | 2 | 164.1 | 4.4 | 34.2 | 14.3 |
| 2 0 −4 | 2.4044 | 37.37 | 2 | 102.5 | 1.7 | 36.5 | 16.1 |
| 2 3 −1 | 2.3566 | 38.16 | 2 | 54.4 | 0.5 | 54.2 | 34.1 |
| 2 1 −4 | 2.3505 | 38.26 | 2 | 148.4 | 3.3 | 70.6 | 57.6 |
| 1 −4 0 | 2.3396 | 38.45 | 2 | 249.2 | 9.3 | 51.6 | 30.5 |
| −4 1 2 | 2.3389 | 38.46 | 2 | 82.5 | 1.0 | 83.0 | 78.9 |
| 1 3 1 | 2.3306 | 38.60 | 2 | 168.5 | 4.2 | 39.4 | 17.7 |
| −3 3 2 | 2.3263 | 38.67 | 2 | 33.7 | 0.2 | 34.3 | 13.4 |
| 1 0 −4 | 2.3187 | 38.81 | 2 | 87.4 | 1.1 | 40.6 | 18.6 |
| 2 −2 2 | 2.3168 | 38.84 | 2 | 264.9 | 10.3 | 66.5 | 49.8 |
| 4 0 −2 | 2.3092 | 38.97 | 2 | 72.8 | 0.8 | 38.3 | 16.4 |
| 1 1 −4 | 2.3078 | 39.00 | 2 | 164.9 | 4.0 | 49.4 | 27.3 |
| 2 2 1 | 2.3066 | 39.02 | 2 | 137.1 | 2.7 | 50.8 | 28.8 |
| −2 1 4 | 2.3004 | 39.13 | 2 | 109.6 | 1.7 | 42.2 | 19.8 |
| 1 3 −3 | 2.2946 | 39.23 | 2 | 170.2 | 4.2 | 41.6 | 19.1 |
| 0 3 2 | 2.2922 | 39.27 | 2 | 184.2 | 4.9 | 43.3 | 20.7 |
| 3 0 −4 | 2.2871 | 39.36 | 2 | 258.6 | 9.5 | 64.0 | 45.0 |
| 0 4 0 | 2.2817 | 39.46 | 2 | 64.2 | 0.6 | 55.1 | 33.2 |
| 3 2 −3 | 2.2582 | 39.89 | 2 | 161.8 | 3.6 | 35.2 | 13.3 |
| −4 1 3 | 2.2414 | 40.20 | 2 | 115.0 | 1.8 | 36.7 | 14.3 |
| 3 0 1 | 2.2380 | 40.26 | 2 | 172.4 | 4.0 | 63.1 | 41.9 |
| 4 0 −3 | 2.2379 | 40.27 | 2 | 83.4 | 0.9 | 51.8 | 28.3 |
| 1 −2 3 | 2.2319 | 40.38 | 2 | 39.8 | 0.2 | 53.1 | 29.6 |
| 3 −2 1 | 2.2253 | 40.50 | 2 | 153.9 | 3.2 | 42.1 | 18.5 |
| −4 2 2 | 2.2246 | 40.52 | 2 | 41.1 | 0.2 | 38.5 | 15.4 |
| 2 −4 0 | 2.2113 | 40.77 | 2 | 212.0 | 5.9 | 85.8 | 75.9 |
| 2 3 0 | 2.1930 | 41.13 | 2 | 65.8 | 0.6 | 56.5 | 32.4 |
| −1 1 4 | 2.1914 | 41.16 | 2 | 45.5 | 0.3 | 45.3 | 20.8 |
| 2 1 2 | 2.1693 | 41.60 | 2 | 281.5 | 10.0 | 95.8 | 91.4 |
| 2 2 −4 | 2.1666 | 41.65 | 2 | 153.9 | 3.0 | 59.8 | 35.5 |
| 1 2 −4 | 2.1640 | 41.70 | 2 | 200.4 | 5.0 | 83.8 | 69.5 |
| 4 1 −2 | 2.1502 | 41.99 | 2 | 191.6 | 4.5 | 46.4 | 21.1 |
| 0 4 −2 | 2.1484 | 42.02 | 2 | 77.8 | 0.7 | 47.7 | 22.3 |
| 1 1 3 | 2.1293 | 42.42 | 2 | 191.6 | 4.4 | 71.0 | 48.5 |
| 0 4 1 | 2.1178 | 42.66 | 2 | 91.3 | 1.0 | 48.4 | 22.3 |
| −3 3 3 | 2.1118 | 42.79 | 2 | 198.1 | 4.6 | 63.3 | 38.0 |
| 2 −3 2 | 2.1054 | 42.92 | 2 | 30.0 | 0.1 | 38.9 | 14.2 |
| 3 2 0 | 2.1039 | 42.95 | 2 | 239.5 | 6.7 | 57.9 | 31.5 |
| 1 4 −2 | 2.0973 | 43.10 | 2 | 248.0 | 7.2 | 60.6 | 34.3 |
| −2 2 4 | 2.0898 | 43.26 | 2 | 152.3 | 2.7 | 49.2 | 22.5 |
| 3 1 1 | 2.0649 | 43.81 | 2 | 237.4 | 6.3 | 69.8 | 44.2 |
| −3 2 4 | 2.0643 | 43.82 | 2 | 298.5 | 10.0 | 71.1 | 45.9 |
| −2 4 2 | 2.0619 | 43.87 | 2 | 289.5 | 9.4 | 85.4 | 66.1 |
| 3 2 −4 | 2.0256 | 44.70 | 2 | 222.6 | 5.3 | 62.2 | 33.9 |
| 0 2 −4 | 2.0193 | 44.85 | 2 | 192.0 | 3.9 | 78.1 | 53.2 |
| −4 3 2 | 2.0189 | 44.86 | 2 | 70.2 | 0.5 | 41.5 | 15.0 |
| 4 −2 0 | 2.0095 | 45.08 | 2 | 216.7 | 4.9 | 50.4 | 21.9 |
| 3 3 −2 | 2.0089 | 45.09 | 2 | 200.9 | 4.2 | 48.4 | 20.2 |
| 1 3 2 | 1.9819 | 45.74 | 2 | 150.0 | 2.3 | 42.3 | 15.1 |
| 3 −4 0 | 1.9706 | 46.02 | 2 | 130.7 | 1.7 | 46.7 | 18.2 |
| −3 4 2 | 1.9675 | 46.10 | 2 | 90.1 | 0.8 | 42.5 | 15.0 |
| 3 3 −1 | 1.9542 | 46.43 | 2 | 235.3 | 5.5 | 44.2 | 16.0 |
| 1 3 −4 | 1.9487 | 46.57 | 2 | 260.3 | 6.6 | 72.5 | 42.9 |
| 2 3 −4 | 1.9279 | 47.10 | 2 | 91.3 | 0.8 | 51.6 | 21.4 |
| 2 4 −2 | 1.9272 | 47.12 | 2 | 140.9 | 1.9 | 42.0 | 14.2 |
| 2 2 2 | 1.9271 | 47.12 | 2 | 117.6 | 1.3 | 64.9 | 33.7 |
| 2 0 −5 | 1.9154 | 47.43 | 2 | 102.5 | 1.0 | 48.8 | 18.9 |
| 1 2 3 | 1.9063 | 47.67 | 2 | 207.9 | 4.0 | 42.2 | 14.0 |
| 3 0 −5 | 1.9041 | 47.72 | 2 | 287.7 | 7.7 | 47.7 | 17.9 |
| 4 −3 0 | 1.8809 | 48.35 | 2 | 186.6 | 3.1 | 50.3 | 19.4 |
| 1 −5 0 | 1.8748 | 48.52 | 2 | 184.0 | 3.0 | 64.2 | 31.4 |
| −5 1 2 | 1.8665 | 48.75 | 2 | 122.1 | 1.3 | 44.2 | 14.8 |
| 3 0 2 | 1.8645 | 48.81 | 2 | 261.5 | 6.0 | 64.7 | 31.6 |
| −5 1 3 | 1.8623 | 48.87 | 2 | 186.6 | 3.1 | 59.0 | 26.2 |
| 0 3 −4 | 1.8608 | 48.91 | 2 | 144.9 | 1.8 | 42.3 | 13.4 |
| 5 0 −3 | 1.8405 | 49.48 | 2 | 143.4 | 1.8 | 57.2 | 24.1 |
| 1 1 −5 | 1.8313 | 49.75 | 2 | 110.7 | 1.0 | 44.4 | 14.4 |
| 2 −5 0 | 1.8256 | 49.91 | 2 | 102.3 | 0.9 | 43.2 | 13.6 |
| −5 2 2 | 1.8256 | 49.92 | 2 | 199.3 | 3.3 | 61.7 | 27.6 |
| −1 5 1 | 1.8121 | 50.31 | 2 | 172.0 | 2.4 | 54.2 | 21.0 |
| 1 −4 3 | 1.8031 | 50.58 | 2 | 209.9 | 3.6 | 44.9 | 14.3 |
| 2 1 3 | 1.7720 | 51.53 | 2 | 154.3 | 1.9 | 47.6 | 15.6 |
| −4 3 4 | 1.7593 | 51.93 | 2 | 250.8 | 4.8 | 61.0 | 25.3 |
| 4 1 −5 | 1.7497 | 52.24 | 2 | 184.5 | 2.6 | 52.5 | 18.6 |
| 3 1 2 | 1.7496 | 52.24 | 2 | 133.7 | 1.3 | 55.0 | 20.4 |
| −3 2 5 | 1.7473 | 52.32 | 2 | 199.9 | 3.0 | 64.2 | 27.7 |
| −2 5 2 | 1.7175 | 53.30 | 2 | 187.0 | 2.5 | 59.6 | 23.2 |
| 4 3 −2 | 1.7005 | 53.87 | 2 | 151.8 | 1.6 | 59.3 | 22.5 |
| −5 3 1 | 1.6752 | 54.75 | 2 | 140.0 | 1.3 | 47.5 | 14.1 |
| 1 5 −3 | 1.6445 | 55.86 | 2 | 288.8 | 5.4 | 78.1 | 36.9 |
| 5 −1 0 | 1.6423 | 55.94 | 2 | 280.1 | 5.1 | 62.3 | 23.4 |
| 4 3 −4 | 1.6349 | 56.22 | 2 | 259.1 | 4.3 | 50.0 | 15.0 |
| 1 2 4 | 1.5829 | 58.24 | 2 | 223.3 | 2.9 | 49.5 | 13.9 |
| −6 1 3 | 1.5639 | 59.01 | 2 | 142.6 | 1.2 | 53.8 | 16.1 |
| −6 2 2 | 1.5263 | 60.62 | 2 | 252.1 | 3.4 | 64.5 | 22.2 |
| 2 4 −5 | 1.5211 | 60.85 | 2 | 239.9 | 3.1 | 53.3 | 15.1 |
| 1 5 −4 | 1.5163 | 61.06 | 2 | 190.9 | 1.9 | 55.8 | 16.4 |
| 0 6 −2 | 1.5071 | 61.48 | 2 | 114.4 | 0.7 | 53.9 | 15.2 |
| 4 −4 2 | 1.4346 | 64.95 | 2 | 185.8 | 1.6 | 68.5 | 22.6 |
| 0 5 3 | 1.4265 | 65.37 | 2 | 240.7 | 2.6 | 60.2 | 17.3 |
| 1 6 −3 | 1.4203 | 65.69 | 2 | 112.6 | 0.6 | 55.4 | 14.6 |
| 6 2 −3 | 1.3864 | 67.50 | 2 | 140.2 | 0.8 | 57.0 | 14.8 |
| 6 2 −4 | 1.3828 | 67.71 | 2 | 106.8 | 0.5 | 61.3 | 17.1 |
| −5 4 5 | 1.3796 | 67.89 | 2 | 219.3 | 2.0 | 58.0 | 15.2 |
| 0 3 5 | 1.3742 | 68.19 | 2 | 212.3 | 1.9 | 63.7 | 18.3 |
| 1 −4 5 | 1.3675 | 68.57 | 2 | 196.3 | 1.6 | 64.9 | 18.8 |

### Limits

As a test, six supercells were drawn from the harmonic phonons' own distribution of displacements, with zero-point motion. This is the rms force that the harmonic constants miss in them, as a share of the whole, at the first of 100, 300 and 600 K where it passes 40%. The test's supercell is smaller than the phonons', and has harmonic constants of its own. A large share need not shift an element's mean frequency much.

| T (K) | All atoms of S362 | C | F | Na | Si | Mn | Se | Pt | Pb |
| --- | --- | --- | --- | --- | --- | --- | --- | --- | --- |
| 100 | 34% | 24% | 41% | 40% | 22% | 20% | 36% | 17% | 28% |
| 300 | 75% | 41% | 80% | 84% | 30% | 25% | 75% | 24% | 93% |

Texture, absorption, anomalous scattering and diffuse scattering are left out. The peaks' angles have no error bar, since the learned potential's relaxed structure is too far from DFT's for their lines to be compared. No thermal expansion could be calculated for S362, so its cell is the static one, and a warm sample's lines would shift. The neutron pattern is the nuclei's alone, with no magnetic lines. For these phonons DFT's structure of S362 was relaxed afresh in the learned potential, which changed it by 2.9% in volume and up to 0.42 Å in an atom's place. Only the thermal motion and expansion come from the result, which can differ from the search's structure too. With the force constants interpolated between the supercell's own wave vectors, S362 has imaginary modes down to 0.24i THz, which are left out of any sum that meets them. At q = (−1/17, −4/17, −1/17) in the conventional cell's reciprocal axes, interpolation gives 0.24i THz, and a supercell that holds that wave vector gives 0.26 THz. So that mode is an artefact of the interpolation. In S362 75% of the rms force at 300 K isn't harmonic, so its values at that temperature and above are rough. For F in S362 41% of the rms force isn't harmonic at 100 K, so that element's motion is rough from there. No separate long-range electric term is added to the phonons, so the splitting of longitudinal from transverse optical modes is missing at Γ and rough near it. Fluorescence from Mn would raise the background at this wavelength (copper Kα₁).



Further known sources of error: the mesh of k-points or wave vectors; the form of the fit or interpolation.

## Local structure and the atoms' vibrations of polymorph S362

The phonons here are calculated in the learned interatomic potential that was used for the structure search.

Total scattering and X-ray absorption fine structure see distances between atoms, blurred by vibration. Neighbours tend to move together, so the blur is less than their separate motions would give. For two atoms joined by the unit vector d, the mean square relative displacement is σ² = d·U₁·d + d·U₂·d − 2⟨(d·u₁)(d·u₂)⟩, where U is an atom's own mean square displacement and the last term is summed over all the phonons with their phases.

### Polymorph S362

The phonons are the learned potential's, from a supercell of 2900 atoms and a mesh of 8×6×8 wave vectors. Distances are those of its static structure, with no thermal expansion.

#### Near contacts

Each row is a set of contacts that symmetry makes equal, in the first shell of its two elements. Two elements are listed if their shortest distance is within 1.25 times the larger of their nearest-neighbour distances. A shell ends at the widest gap in their distances that begins within 1.35 times the shortest. σ² is in Å². The last column is the share of the two atoms' separate motion at 300 K that their moving together removes.

| Pair | Length (Å) | In the primitive cell | σ² at 20 K | σ² at 100 K | σ² at 200 K | σ² at 300 K | σ² at 450 K | σ² at 600 K | Correlation |
| --- | --- | --- | --- | --- | --- | --- | --- | --- | --- |
| C–F | 1.302 | 1 | 0.0018 | 0.0018 | 0.0018 | 0.0019 | 0.0019 | 0.0021 | 99% |
| C–F | 1.312 | 1 | 0.0019 | 0.0019 | 0.0019 | 0.0019 | 0.0020 | 0.0022 | 98% |
| C–F | 1.317 | 1 | 0.0019 | 0.0019 | 0.0019 | 0.0020 | 0.0021 | 0.0022 | 99% |
| C–F | 1.335 | 1 | 0.0020 | 0.0020 | 0.0020 | 0.0021 | 0.0022 | 0.0024 | 97% |
| Na–F | 2.206 | 1 | 0.0057 | 0.0065 | 0.0091 | 0.0123 | 0.0175 | 0.0229 | 80% |
| Na–F | 2.215 | 1 | 0.0053 | 0.0061 | 0.0082 | 0.0109 | 0.0153 | 0.0200 | 80% |
| Na–F | 2.221 | 1 | 0.0056 | 0.0066 | 0.0092 | 0.0125 | 0.0178 | 0.0232 | 74% |
| Na–F | 2.221 | 1 | 0.0057 | 0.0064 | 0.0086 | 0.0114 | 0.0161 | 0.0210 | 78% |
| Na–F | 2.237 | 1 | 0.0061 | 0.0071 | 0.0097 | 0.0131 | 0.0186 | 0.0244 | 76% |
| Na–F | 2.240 | 1 | 0.0059 | 0.0068 | 0.0095 | 0.0128 | 0.0182 | 0.0238 | 74% |
| Na–F | 2.265 | 1 | 0.0064 | 0.0078 | 0.0115 | 0.0158 | 0.0227 | 0.0298 | 74% |
| Na–F | 2.265 | 1 | 0.0062 | 0.0071 | 0.0100 | 0.0135 | 0.0192 | 0.0252 | 72% |
| Na–F | 2.278 | 1 | 0.0072 | 0.0085 | 0.0123 | 0.0170 | 0.0244 | 0.0321 | 80% |
| Na–F | 2.293 | 1 | 0.0070 | 0.0090 | 0.0137 | 0.0191 | 0.0277 | 0.0365 | 70% |
| Na–F | 2.304 | 1 | 0.0068 | 0.0084 | 0.0126 | 0.0174 | 0.0251 | 0.0329 | 73% |
| Na–F | 2.311 | 1 | 0.0074 | 0.0094 | 0.0142 | 0.0198 | 0.0287 | 0.0378 | 79% |
| Na–F | 2.326 | 1 | 0.0076 | 0.0104 | 0.0166 | 0.0234 | 0.0341 | 0.0450 | 65% |
| Na–F | 2.350 | 1 | 0.0102 | 0.0188 | 0.0327 | 0.0476 | 0.0703 | 0.0932 | 74% |
| Na–F | 2.374 | 1 | 0.0083 | 0.0106 | 0.0165 | 0.0232 | 0.0338 | 0.0445 | 67% |
| Na–F | 2.409 | 1 | 0.0109 | 0.0158 | 0.0264 | 0.0380 | 0.0559 | 0.0741 | 47% |
| Na–F | 2.418 | 1 | 0.0089 | 0.0134 | 0.0225 | 0.0323 | 0.0474 | 0.0627 | 67% |
| Na–F | 2.420 | 1 | 0.0100 | 0.0161 | 0.0274 | 0.0397 | 0.0585 | 0.0775 | 48% |
| Na–F | 2.466 | 1 | 0.0100 | 0.0163 | 0.0277 | 0.0401 | 0.0591 | 0.0783 | 39% |
| Na–F | 2.469 | 1 | 0.0102 | 0.0176 | 0.0305 | 0.0443 | 0.0654 | 0.0867 | 45% |
| Na–F | 2.479 | 1 | 0.0104 | 0.0165 | 0.0281 | 0.0407 | 0.0599 | 0.0794 | 40% |
| Na–F | 2.517 | 1 | 0.0122 | 0.0225 | 0.0399 | 0.0583 | 0.0864 | 0.1147 | 22% |
| Na–F | 2.530 | 1 | 0.0120 | 0.0199 | 0.0347 | 0.0505 | 0.0747 | 0.0991 | 43% |
| Na–F | 2.545 | 1 | 0.0216 | 0.0673 | 0.1295 | 0.1927 | 0.2879 | 0.3834 | −2% |
| Si–F | 1.677 | 1 | 0.0022 | 0.0022 | 0.0023 | 0.0025 | 0.0029 | 0.0035 | 95% |
| Si–F | 1.677 | 1 | 0.0022 | 0.0022 | 0.0022 | 0.0024 | 0.0029 | 0.0034 | 94% |
| Si–F | 1.681 | 1 | 0.0022 | 0.0022 | 0.0023 | 0.0024 | 0.0029 | 0.0034 | 94% |
| Si–F | 1.685 | 1 | 0.0023 | 0.0023 | 0.0024 | 0.0026 | 0.0032 | 0.0038 | 94% |
| Si–F | 1.690 | 1 | 0.0023 | 0.0024 | 0.0025 | 0.0027 | 0.0033 | 0.0040 | 94% |
| Si–F | 1.711 | 1 | 0.0025 | 0.0025 | 0.0026 | 0.0029 | 0.0036 | 0.0043 | 94% |
| Mn–F | 1.774 | 1 | 0.0019 | 0.0019 | 0.0020 | 0.0022 | 0.0027 | 0.0032 | 96% |
| Mn–F | 1.794 | 1 | 0.0020 | 0.0021 | 0.0022 | 0.0024 | 0.0030 | 0.0036 | 96% |
| Mn–F | 1.801 | 1 | 0.0020 | 0.0020 | 0.0021 | 0.0024 | 0.0029 | 0.0035 | 94% |
| Mn–F | 1.811 | 1 | 0.0020 | 0.0021 | 0.0022 | 0.0024 | 0.0030 | 0.0036 | 94% |
| Mn–F | 1.819 | 1 | 0.0021 | 0.0022 | 0.0023 | 0.0026 | 0.0032 | 0.0040 | 96% |
| Mn–F | 1.847 | 1 | 0.0023 | 0.0023 | 0.0025 | 0.0029 | 0.0036 | 0.0045 | 94% |
| Se–F | 1.705 | 1 | 0.0016 | 0.0016 | 0.0017 | 0.0018 | 0.0022 | 0.0026 | 97% |
| Se–F | 1.779 | 1 | 0.0020 | 0.0020 | 0.0022 | 0.0025 | 0.0031 | 0.0039 | 96% |
| Se–F | 1.797 | 1 | 0.0021 | 0.0023 | 0.0026 | 0.0031 | 0.0040 | 0.0050 | 97% |
| Se–F | 1.880 | 1 | 0.0028 | 0.0033 | 0.0042 | 0.0055 | 0.0076 | 0.0097 | 95% |
| Se–F | 1.945 | 1 | 0.0032 | 0.0037 | 0.0048 | 0.0063 | 0.0088 | 0.0114 | 89% |
| Pt–F | 1.912 | 1 | 0.0016 | 0.0016 | 0.0017 | 0.0018 | 0.0022 | 0.0027 | 96% |
| Pt–F | 1.914 | 1 | 0.0016 | 0.0016 | 0.0017 | 0.0018 | 0.0022 | 0.0026 | 96% |
| Pt–F | 1.920 | 1 | 0.0016 | 0.0016 | 0.0017 | 0.0019 | 0.0023 | 0.0028 | 95% |
| Pt–F | 1.925 | 1 | 0.0017 | 0.0017 | 0.0017 | 0.0019 | 0.0024 | 0.0029 | 96% |
| Pt–F | 1.927 | 1 | 0.0017 | 0.0017 | 0.0018 | 0.0020 | 0.0024 | 0.0029 | 94% |
| Pt–F | 1.928 | 1 | 0.0016 | 0.0016 | 0.0017 | 0.0019 | 0.0023 | 0.0028 | 96% |
| Pt–F | 1.930 | 1 | 0.0017 | 0.0017 | 0.0018 | 0.0020 | 0.0024 | 0.0029 | 95% |
| Pt–F | 1.931 | 1 | 0.0017 | 0.0017 | 0.0017 | 0.0019 | 0.0024 | 0.0029 | 94% |
| Pt–F | 1.931 | 1 | 0.0017 | 0.0017 | 0.0018 | 0.0020 | 0.0024 | 0.0029 | 95% |
| Pt–F | 1.938 | 1 | 0.0017 | 0.0017 | 0.0018 | 0.0020 | 0.0025 | 0.0030 | 94% |
| Pt–F | 1.938 | 1 | 0.0017 | 0.0017 | 0.0018 | 0.0020 | 0.0024 | 0.0030 | 96% |
| Pt–F | 1.949 | 1 | 0.0017 | 0.0018 | 0.0019 | 0.0021 | 0.0026 | 0.0032 | 95% |
| Pb–F | 2.229 | 1 | 0.0031 | 0.0034 | 0.0045 | 0.0058 | 0.0081 | 0.0106 | 88% |
| Pb–F | 2.245 | 1 | 0.0030 | 0.0032 | 0.0041 | 0.0053 | 0.0073 | 0.0095 | 89% |
| Pb–F | 2.254 | 1 | 0.0033 | 0.0037 | 0.0048 | 0.0064 | 0.0090 | 0.0117 | 87% |
| Pb–F | 2.323 | 1 | 0.0034 | 0.0039 | 0.0054 | 0.0072 | 0.0102 | 0.0133 | 82% |
| Pb–F | 2.394 | 1 | 0.0035 | 0.0047 | 0.0072 | 0.0100 | 0.0144 | 0.0189 | 86% |
| Pb–F | 2.429 | 1 | 0.0045 | 0.0058 | 0.0088 | 0.0122 | 0.0177 | 0.0234 | 67% |
| Pb–F | 2.478 | 1 | 0.0052 | 0.0075 | 0.0121 | 0.0173 | 0.0253 | 0.0334 | 72% |
| Pb–F | 2.500 | 1 | 0.0046 | 0.0068 | 0.0110 | 0.0157 | 0.0229 | 0.0302 | 74% |
| Pb–F | 2.518 | 1 | 0.0049 | 0.0080 | 0.0136 | 0.0195 | 0.0287 | 0.0380 | 79% |
| Pb–F | 2.520 | 1 | 0.0043 | 0.0066 | 0.0110 | 0.0157 | 0.0229 | 0.0303 | 69% |
| Pb–F | 2.526 | 1 | 0.0046 | 0.0060 | 0.0093 | 0.0131 | 0.0190 | 0.0251 | 79% |
| Pb–F | 2.529 | 1 | 0.0052 | 0.0078 | 0.0129 | 0.0184 | 0.0270 | 0.0358 | 63% |
| Pb–F | 2.529 | 1 | 0.0045 | 0.0071 | 0.0117 | 0.0168 | 0.0246 | 0.0325 | 76% |
| Pb–F | 2.533 | 1 | 0.0051 | 0.0085 | 0.0145 | 0.0209 | 0.0308 | 0.0407 | 62% |
| Pb–F | 2.541 | 1 | 0.0044 | 0.0068 | 0.0113 | 0.0161 | 0.0236 | 0.0312 | 73% |
| Pb–F | 2.555 | 1 | 0.0053 | 0.0076 | 0.0123 | 0.0175 | 0.0256 | 0.0339 | 62% |
| Pb–F | 2.558 | 1 | 0.0048 | 0.0064 | 0.0101 | 0.0143 | 0.0208 | 0.0275 | 76% |
| Pb–F | 2.564 | 1 | 0.0042 | 0.0073 | 0.0125 | 0.0179 | 0.0263 | 0.0348 | 70% |
| Pb–F | 2.576 | 1 | 0.0048 | 0.0067 | 0.0108 | 0.0153 | 0.0223 | 0.0294 | 74% |
| Pb–F | 2.596 | 1 | 0.0051 | 0.0072 | 0.0117 | 0.0167 | 0.0244 | 0.0322 | 66% |
| Pb–F | 2.613 | 1 | 0.0091 | 0.0227 | 0.0425 | 0.0628 | 0.0936 | 0.1246 | 47% |
| Pb–F | 2.628 | 1 | 0.0053 | 0.0077 | 0.0127 | 0.0181 | 0.0266 | 0.0352 | 63% |
| Pb–F | 2.668 | 1 | 0.0059 | 0.0097 | 0.0165 | 0.0238 | 0.0351 | 0.0466 | 58% |
| Pb–F | 2.687 | 1 | 0.0053 | 0.0075 | 0.0122 | 0.0175 | 0.0256 | 0.0338 | 69% |
| Pb–F | 2.729 | 1 | 0.0060 | 0.0096 | 0.0163 | 0.0236 | 0.0348 | 0.0461 | 60% |
| Pb–F | 2.758 | 1 | 0.0051 | 0.0086 | 0.0148 | 0.0213 | 0.0314 | 0.0415 | 61% |
| Pb–F | 2.773 | 1 | 0.0063 | 0.0109 | 0.0188 | 0.0273 | 0.0403 | 0.0535 | 48% |
| Pb–F | 2.828 | 1 | 0.0065 | 0.0111 | 0.0194 | 0.0281 | 0.0416 | 0.0552 | 52% |
| Pb–F | 2.834 | 1 | 0.0076 | 0.0196 | 0.0368 | 0.0543 | 0.0809 | 0.1076 | 37% |

Where a shell is narrow, a measurement sees its thermal σ² and the static variance of its lengths added together. By kind, and split at any gap of over 0.2 Å, these are:

| Pair | Contacts in the primitive cell | Mean length (Å) | Static variance (Å²) | Thermal σ² at 20 K (Å²) | At 300 K | Range of lengths (Å) | Range of σ² at 300 K |
| --- | --- | --- | --- | --- | --- | --- | --- |
| C–F | 4 | 1.317 | 0.0001 | 0.0019 | 0.0020 | 1.302 to 1.335 | 0.0019 to 0.0021 |
| Na–F | 24 | 2.348 | 0.0117 | 0.0087 | 0.0336 | 2.206 to 2.545 | 0.0109 to 0.1927 |
| Si–F | 6 | 1.687 | 0.0001 | 0.0023 | 0.0026 | 1.677 to 1.711 | 0.0024 to 0.0029 |
| Mn–F | 6 | 1.808 | 0.0005 | 0.0021 | 0.0025 | 1.774 to 1.847 | 0.0022 to 0.0029 |
| Se–F | 5 | 1.821 | 0.0069 | 0.0023 | 0.0038 | 1.705 to 1.945 | 0.0018 to 0.0063 |
| Pt–F | 12 | 1.929 | 0.0001 | 0.0017 | 0.0019 | 1.912 to 1.949 | 0.0018 to 0.0021 |
| Pb–F | 29 | 2.549 | 0.0246 | 0.0050 | 0.0193 | 2.229 to 2.834 | 0.0053 to 0.0628 |

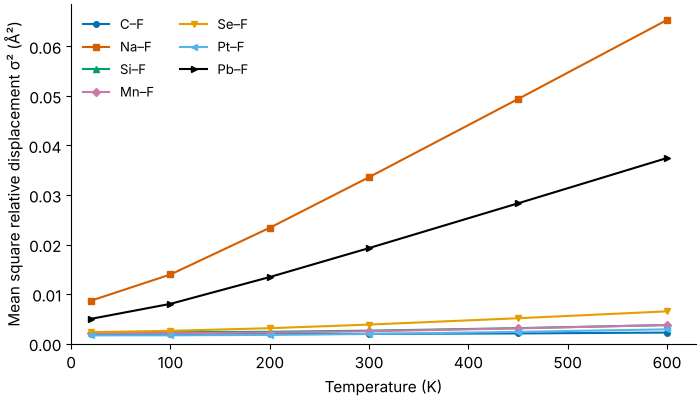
The mean σ² of each kind of near contact in S362. A stiff bond has a small value that rises slowly.

#### Pair distribution

Every pair within 13.5 Å adds a Gaussian of variance σ² at its distance. With ρᵢⱼ(r) the pairs of two elements per Å and per atom, each counted from both of its atoms, ρ the atoms per Å³ and w an element's weight, G(r) = Σ wᵢ·wⱼ·ρᵢⱼ(r)/(⟨w⟩²·r) − 4πr·ρ. Here ρ = 1/14.881. For X-rays w is taken as the atomic number, and for neutrons it is the natural element's scattering length in pymatgen's table. That length is negative for Mn, whose pairs with the other elements give negative peaks. At 300 K, in 1/Å²:

| r (Å) | X-rays | neutrons |
| --- | --- | --- |
| 1.20 | −1.01 | −0.96 |
| 1.30 | −0.94 | 0.03 |
| 1.40 | −1.15 | −0.97 |
| 1.50 | −1.26 | −1.26 |
| 1.60 | −1.23 | −1.13 |
| 1.70 | −0.68 | −0.37 |
| 1.80 | −0.39 | −1.41 |
| 1.90 | 2.48 | 1.57 |
| 2.00 | −0.31 | −0.45 |
| 2.10 | −1.34 | −0.81 |
| 2.20 | −0.73 | −0.15 |
| 2.30 | −0.30 | 0.43 |
| 2.40 | 0.07 | 1.23 |
| 2.50 | 0.37 | 1.40 |
| 2.60 | 0.29 | 1.57 |
| 2.70 | −0.31 | 1.14 |
| 2.80 | −0.94 | 0.55 |
| 2.90 | −1.38 | 0.00 |
| 3.00 | −1.64 | −0.43 |
| 3.10 | −1.76 | −0.69 |
| 3.20 | −1.76 | −0.86 |
| 3.30 | −1.42 | −0.87 |
| 3.40 | −0.54 | −0.83 |
| 3.50 | 0.43 | −0.87 |
| 3.60 | 1.21 | −0.52 |
| 3.70 | 1.39 | −0.45 |
| 3.80 | 0.97 | −0.28 |
| 3.90 | 0.74 | −0.21 |
| 4.00 | 1.16 | −0.41 |
| 4.10 | 1.96 | −0.25 |
| 4.20 | 2.07 | −0.04 |
| 4.30 | 1.22 | 0.08 |
| 4.40 | 0.21 | 0.18 |
| 4.50 | −0.37 | 0.29 |
| 4.60 | −0.57 | 0.41 |
| 4.70 | −0.58 | 0.55 |
| 4.80 | −0.49 | 0.66 |
| 4.90 | −0.30 | 0.69 |
| 5.00 | −0.01 | 0.70 |
| 5.10 | 0.32 | 0.73 |
| 5.20 | 0.47 | 0.74 |
| 5.30 | 0.26 | 0.61 |
| 5.40 | −0.21 | 0.37 |
| 5.50 | −0.72 | 0.11 |
| 5.60 | −1.06 | −0.09 |
| 5.70 | −1.14 | −0.23 |
| 5.80 | −0.98 | −0.30 |
| 5.90 | −0.68 | −0.30 |
| 6.00 | −0.32 | −0.26 |
| 6.10 | −0.05 | −0.25 |
| 6.20 | −0.01 | −0.30 |
| 6.30 | −0.14 | −0.41 |
| 6.40 | −0.25 | −0.51 |
| 6.50 | −0.24 | −0.56 |
| 6.60 | −0.03 | −0.51 |
| 6.70 | 0.27 | −0.38 |
| 6.80 | 0.28 | −0.26 |
| 6.90 | −0.15 | −0.18 |
| 7.00 | −0.62 | −0.08 |
| 7.10 | −0.71 | 0.10 |
| 7.20 | −0.41 | 0.33 |
| 7.30 | 0.02 | 0.52 |
| 7.40 | 0.29 | 0.61 |
| 7.50 | 0.25 | 0.55 |
| 7.60 | 0.02 | 0.39 |
| 7.70 | −0.19 | 0.19 |
| 7.80 | −0.29 | 0.01 |
| 7.90 | −0.33 | −0.14 |
| 8.00 | −0.35 | −0.24 |

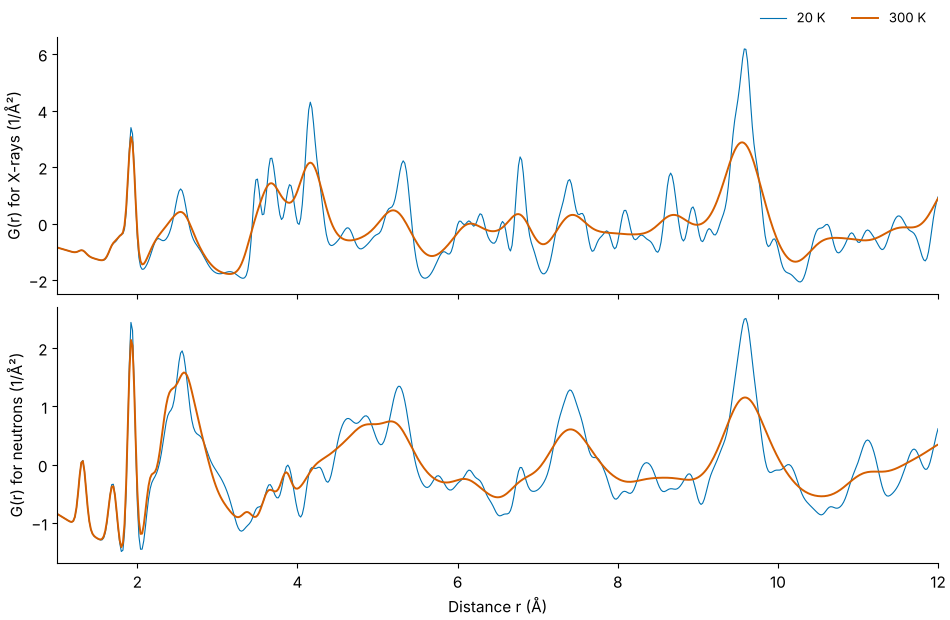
The reduced pair distribution function of S362 at 20 and 300 K, weighted for X-rays and for neutrons. The peaks' widths come from harmonic vibration alone, with no instrument's blur.

#### Kinetic energies and isotopes

An atom's kinetic energy K is half of its share of every mode's energy, and its mean force constant is its mass times its mean square angular frequency. K exceeds the classical 3kT/2 by an amount that, when hot, goes as the force constant over the mass, so among one element's sites the stiffest draws the heavy isotopes most. Modes too soft to count elsewhere are given their classical energy here. For a nominal isotope one unit heavier than the element's mean mass m, whether or not it has one, ln β = (K/kT − 3/2)/(m + 1), to first order in the mass. For the first site below at 300 K that is (104.595/25.852 − 1.5)/(12.01 + 1) = 195.67×10⁻³. Between two phases at equilibrium the difference of their 1000 ln β is the vibrational part of the fractionation, per thousand. In the heaviest elements the nucleus's size matters more.

| Element | Atoms | Nearest neighbour (Å) | K at 20 K (meV) | K at 300 K | K at 600 K | Force constant (N/m) | 1000 ln β at 300 K | At 600 K |
| --- | --- | --- | --- | --- | --- | --- | --- | --- |
| C | 1 | 1.302 | 99.103 | 104.595 | 120.653 | 941 | 195.67 | 64.06 |
| F | 1 | 2.237 | 22.579 | 43.861 | 80.179 | 80 | 9.83 | 2.54 |
| F | 1 | 1.797 | 27.174 | 47.290 | 82.100 | 140 | 16.46 | 4.39 |
| F | 1 | 1.847 | 28.305 | 46.875 | 81.825 | 131 | 15.66 | 4.13 |
| F | 1 | 1.811 | 29.849 | 48.000 | 82.479 | 152 | 17.84 | 4.76 |
| F | 1 | 1.774 | 28.206 | 47.740 | 82.384 | 150 | 17.34 | 4.67 |
| F | 1 | 1.801 | 28.991 | 47.644 | 82.292 | 146 | 17.15 | 4.58 |
| F | 1 | 1.705 | 34.489 | 51.525 | 84.514 | 217 | 24.66 | 6.73 |
| F | 1 | 2.254 | 19.019 | 42.507 | 79.471 | 58 | 7.21 | 1.85 |
| F | 1 | 1.677 | 32.615 | 49.836 | 83.536 | 186 | 21.39 | 5.78 |
| F | 1 | 1.690 | 31.458 | 49.239 | 83.185 | 174 | 20.23 | 5.44 |
| F | 1 | 1.949 | 30.183 | 48.149 | 82.561 | 155 | 18.13 | 4.84 |
| F | 1 | 1.920 | 30.776 | 48.883 | 83.015 | 169 | 19.54 | 5.28 |
| F | 1 | 1.912 | 30.290 | 48.673 | 82.898 | 166 | 19.14 | 5.17 |
| F | 1 | 1.931 | 30.860 | 48.647 | 82.850 | 164 | 19.09 | 5.12 |
| F | 1 | 1.677 | 31.606 | 49.637 | 83.437 | 183 | 21.00 | 5.69 |
| F | 1 | 1.711 | 30.997 | 48.845 | 82.944 | 166 | 19.47 | 5.21 |
| F | 1 | 1.880 | 23.684 | 45.045 | 80.841 | 101 | 12.12 | 3.18 |
| F | 1 | 2.229 | 22.271 | 43.473 | 79.968 | 73 | 9.08 | 2.33 |
| F | 1 | 1.927 | 29.956 | 48.302 | 82.668 | 158 | 18.42 | 4.94 |
| F | 1 | 1.930 | 29.678 | 48.197 | 82.618 | 157 | 18.22 | 4.90 |
| F | 1 | 1.938 | 29.137 | 47.812 | 82.392 | 149 | 17.47 | 4.68 |
| F | 1 | 1.931 | 30.703 | 48.473 | 82.751 | 161 | 18.75 | 5.02 |
| F | 1 | 1.302 | 37.449 | 56.300 | 87.931 | 339 | 33.89 | 10.03 |
| F | 1 | 1.312 | 36.475 | 55.800 | 87.576 | 326 | 32.92 | 9.69 |
| F | 1 | 1.914 | 30.330 | 48.814 | 82.986 | 169 | 19.41 | 5.25 |
| F | 1 | 1.938 | 29.616 | 48.002 | 82.490 | 152 | 17.84 | 4.77 |
| F | 1 | 1.681 | 34.030 | 50.580 | 83.934 | 198 | 22.83 | 6.17 |
| F | 1 | 1.685 | 31.929 | 49.565 | 83.372 | 180 | 20.86 | 5.62 |
| F | 1 | 1.317 | 36.591 | 55.535 | 87.372 | 318 | 32.41 | 9.49 |
| F | 1 | 1.335 | 36.122 | 54.960 | 86.927 | 302 | 31.30 | 9.06 |
| F | 1 | 1.928 | 31.388 | 49.068 | 83.099 | 172 | 19.90 | 5.36 |
| F | 1 | 1.925 | 30.278 | 48.383 | 82.712 | 159 | 18.58 | 4.99 |
| F | 1 | 1.819 | 28.386 | 47.316 | 82.097 | 140 | 16.51 | 4.39 |
| F | 1 | 1.794 | 28.216 | 47.338 | 82.125 | 141 | 16.56 | 4.42 |
| F | 1 | 1.779 | 27.195 | 47.499 | 82.245 | 145 | 16.87 | 4.53 |
| F | 1 | 1.945 | 22.788 | 44.414 | 80.494 | 90 | 10.90 | 2.84 |
| Na | 1 | 2.221 | 16.345 | 41.352 | 78.866 | 48 | 4.15 | 1.06 |
| Na | 1 | 2.206 | 16.522 | 41.469 | 78.925 | 50 | 4.34 | 1.10 |
| Na | 1 | 2.265 | 15.368 | 40.966 | 78.666 | 41 | 3.53 | 0.89 |
| Na | 1 | 2.221 | 17.088 | 41.548 | 78.965 | 52 | 4.47 | 1.14 |
| Si | 1 | 1.677 | 53.526 | 63.753 | 91.667 | 660 | 33.22 | 9.38 |
| Mn | 1 | 1.774 | 36.347 | 52.667 | 85.152 | 685 | 9.60 | 2.63 |
| Se | 1 | 1.705 | 25.168 | 46.925 | 81.941 | 565 | 3.94 | 1.06 |
| Pt | 1 | 1.912 | 18.497 | 44.277 | 80.522 | 944 | 1.08 | 0.29 |
| Pt | 1 | 1.914 | 18.444 | 44.217 | 80.484 | 931 | 1.07 | 0.29 |
| Pb | 1 | 2.429 | 6.976 | 39.316 | 77.829 | 90 | 0.10 | 0.03 |
| Pb | 1 | 2.245 | 7.260 | 39.410 | 77.878 | 106 | 0.12 | 0.03 |
| Pb | 1 | 2.229 | 7.423 | 39.450 | 77.898 | 113 | 0.12 | 0.03 |
| Pb | 1 | 2.254 | 7.684 | 39.511 | 77.929 | 123 | 0.14 | 0.03 |

### Limits

As a test, six supercells were drawn from the harmonic phonons' own distribution of displacements, with zero-point motion. This is the rms force that the harmonic constants miss in them, as a share of the whole, at the first of 100, 300 and 600 K where it passes 40%. The test's supercell is smaller than the phonons', and has harmonic constants of its own. A large share need not shift an element's mean frequency much.

| T (K) | All atoms of S362 | C | F | Na | Si | Mn | Se | Pt | Pb |
| --- | --- | --- | --- | --- | --- | --- | --- | --- | --- |
| 100 | 34% | 24% | 41% | 40% | 22% | 20% | 36% | 17% | 28% |
| 300 | 75% | 41% | 80% | 84% | 30% | 25% | 75% | 24% | 93% |

The motion is harmonic, so the peaks are symmetric. These values have no error bar of their own. For these phonons DFT's structure of S362 was relaxed afresh in the learned potential, which changed it by 2.9% in volume and up to 0.42 Å in an atom's place. The phonons are those of the result, which can differ from the search's structure too. With the force constants interpolated between the supercell's own wave vectors, S362 has imaginary modes down to 0.24i THz, which are left out of any sum that meets them. At q = (−1/17, −4/17, −1/17) in the conventional cell's reciprocal axes, interpolation gives 0.24i THz, and a supercell that holds that wave vector gives 0.26 THz. So that mode is an artefact of the interpolation. The potential has no spins, so magnetic order, its heat capacity and its coupling to the lattice are left out. In S362 75% of the rms force at 300 K isn't harmonic, so its values at that temperature and above are rough. For F in S362 41% of the rms force isn't harmonic at 100 K, so that element's motion is rough from there. No separate long-range electric term is added to the phonons, so the splitting of longitudinal from transverse optical modes is missing at Γ and rough near it. The Na–F shell has no clear end, as the next distance after 2.545 Å is 2.937 Å.
